# Simulated properties of VXe2Se3N, polymorph S25

The nominal charges in VXe2Se3N are V +5, Xe +2, Se -2 and N -3. A structure search gave the polymorphs and their orderings their names. “The learned potential” is the interatomic potential of that search. Our DFT code, like VASP, is a plane-wave DFT code. These logs supplement a report on the compound, whose other calculations supply the inputs that aren't derived here.

S25, an ordered state, as relaxed in r²SCAN+rVV10 with no U, in fractional coordinates:
P1; a 6.771, b 11.601, c 24.330, α 101.8, β 93.0, γ 106.4
V 0.857 0.503 0.642
V 0.076 0.378 0.773
V 0.324 0.502 0.640
V 0.277 0.811 0.754
V 0.528 0.935 0.621
V 0.745 0.810 0.753
V 0.063 0.936 0.622
V 0.539 0.376 0.771
Se 0.246 0.239 0.803
Se 0.972 0.753 0.676
Se 0.610 0.560 0.575
Se 0.344 0.994 0.703
Se 0.388 0.519 0.835
Se 0.214 0.793 0.559
Se 0.767 0.273 0.821
Se 0.463 0.749 0.672
Se 0.099 0.554 0.566
Se 0.139 0.564 0.722
Se 0.869 0.487 0.841
Se 0.001 0.345 0.584
Se 0.993 0.754 0.819
Se 0.258 0.319 0.690
Se 0.357 0.073 0.591
Se 0.630 0.560 0.718
Se 0.091 0.955 0.811
Se 0.512 0.358 0.583
Se 0.501 0.759 0.827
Se 0.766 0.320 0.696
Se 0.840 0.041 0.573
Se 0.836 0.993 0.698
Se 0.599 0.968 0.809
Se 0.731 0.827 0.552
Xe 0.515 0.955 0.423
Xe 0.756 0.743 0.976
Xe 0.912 0.738 0.399
Xe 0.558 0.049 0.257
Xe 0.596 0.166 0.099
Xe 0.545 0.335 0.965
Xe 0.748 0.454 0.247
Xe 0.022 0.984 0.132
Xe 0.358 0.679 0.274
Xe 0.160 0.543 0.990
Xe 0.127 0.159 0.441
Xe 0.719 0.347 0.413
Xe 0.168 0.270 0.285
Xe 0.949 0.117 0.962
Xe 0.331 0.559 0.426
Xe 0.207 0.389 0.128
N 0.322 0.889 0.970
N 0.911 0.637 0.127
N 0.756 0.584 0.106
N 0.367 0.964 0.948
N 0.444 0.761 0.133
N 0.008 0.914 0.289
N 0.920 0.837 0.254
N 0.444 0.820 0.103
V has 7 or 8 Se at 2.42–2.72 Å; N–N contacts of 1.10 Å; Se–Se contacts of 2.29–2.71 Å.
By those neighbours, the V polyhedra share corners, edges and faces with one another and form chains; no two Xe share an anion. All the bonds between cations and anions together form isolated groups and chains.

A calculation below may use another cell or other axes, or relax the structure again.

## Magnetism of VXe2Se3N, polymorph S25

These runs are our DFT code's, and start from VASP's structure. Unless another functional is named they are based on r²SCAN, with a Hubbard U where the polymorph has one.

These runs look for the magnetic ground state. They fix a Hubbard U, try several fillings of the open shells, and go on to compare spin orders where there are any to compare.

Starting structure, polymorph S25, from a relaxation in r²SCAN+rVV10 that was later run again
atoms  volume (Å³ an atom)
56     31.586

The state that goes on, after relaxation of the cell and atoms in r²SCAN+D4, polymorph S25
state    atoms  volume (Å³ an atom)  space group  E (eV)         gap (eV)  moments (μB)
start 1  56     33.181               P1           -244533.85446  0.0       V +0.81,+0.91,+0.73,+0.72,+0.91,+0.82,+0.89,+0.90 Se |m| 0.03 to 0.20

The primitive cell to which the supercells and wavevectors below refer, and its spins, polymorph S25
a =   6.7755  -0.0088   0.0024  (Å; length 6.776)
b =  -3.3287  11.2444   0.0409  (Å; length 11.727)
c =  -1.2775  -5.5232  24.3771  (Å; length 25.028)
element  fractional position   moment (μB)
V        0.8569 0.5027 0.6440  +0.81
V        0.0728 0.3766 0.7716  +0.91
V        0.3245 0.5022 0.6421  +0.73
V        0.2769 0.8052 0.7523  +0.72
V        0.5301 0.9310 0.6230  +0.91
V        0.7444 0.8046 0.7509  +0.82
V        0.0660 0.9322 0.6245  +0.90
V        0.5362 0.3750 0.7700  +0.90

The order that is called the lowest from here on, polymorph S25
uuuddddu in 100/010/001
By total energy a primitive cell, a run in another supercell lies below it, because the two supercells' parallel starts differ by more than its lead over that run. That can come from their k-meshes, or from a parallel start trapped in a higher state, which would flatter its supercell's orders, so this order may not be the lowest.

Heisenberg fit, E = −Σ J s·s′ over pairs of unit spins within 13.5 Å, polymorph S25: 35 orders, rms energy 123.075 meV, rms miss of an order that is left out 56.098 meV
pair  distance (Å)  pairs a cell  J (meV)         error (meV)
V–V   3.15–3.17     4             57.459          3.823
V–V   3.60–3.63     4             3.177           3.193
V–V   4.07–4.22     11            3.505           1.180
V–V   4.28–4.28     1             2.833           6.099
V–V   4.94–4.96     4             0.098           2.349
V–V   5.70–5.88     7             -1.775          1.645
V–V   5.90–5.90     1             not determined
V–V   6.12–6.31     9             -1.432          1.681
V–V   6.33–6.38     8             -0.787          1.632
V–V   6.54–6.57     3             not determined
V–V   6.78–6.78     8             not determined
V–V   7.15–7.32     9             not determined
V–V   7.55–7.60     3             not determined
V–V   8.05–8.12     4             not determined
V–V   8.37–8.41     8             not determined
V–V   8.94–9.12     9             not determined
V–V   9.14–9.31     9             not determined
V–V   9.39–9.55     10            not determined
V–V   9.74–9.93     10            not determined
V–V   9.95–10.12    6             not determined
V–V   10.17–10.31   3             not determined
V–V   10.38–10.40   5             not determined
V–V   10.78–10.97   8             not determined
V–V   11.09–11.25   12            not determined
V–V   11.41–11.60   7             not determined
V–V   11.73–11.92   19            not determined
V–V   11.93–12.05   7             not determined
V–V   12.23–12.42   8             not determined
V–V   12.44–12.47   4             not determined
V–V   12.68–12.82   10            not determined
V–V   12.99–13.14   12            not determined
V–V   13.22–13.28   9             not determined
in a few of the fitted runs a spin changed its size by about a third or more, which can distort the couplings

No Monte Carlo for polymorph S25, as the fit doesn't determine the couplings: it misses an order that is left out by over two fifths of the rms energy
range of the orders' energies, a spin, over k_B (K): 871

The lowest order after its own relaxation in r²SCAN+D4, polymorph S25
state         atoms  volume (Å³ an atom)  space group  E (eV)         gap (eV)  moments (μB)
lowest order  56     33.093               P1           -244533.89231  0.101     V +0.91,+1.05,+0.74,-0.72,-1.04,-0.93,-1.05,+1.05 Se |m| 0.01 to 0.20



Our DFT code, the lowest of the runs with spin–orbit coupling, polymorph S25. Fully relativistic potentials give this energy a zero of its own
Magnetization: |M| = 0.0016 μB,  M = (-0.0016, +0.0001, +0.0003) μB
E sigma→0 (E₀):  -244458.081890 eV

Our DFT code, high-frequency dielectric response in HSE06, polymorph S25
The run had next to no gap, or gave an implausible tensor, so it sets no share of exact exchange, and the final method is HSE06+D4.

### Limits

An order is the lowest only among the collinear ones that were tried, and on the one state of the open shells that they started from. Any temperature is for classical spins with fitted couplings. For an open f shell that isn't half filled, those leave out the shell's large anisotropy, and the temperature is no prediction.

## Powder patterns and thermal motion of polymorph S25

DFT here is VASP in r²SCAN+rVV10.

The phonons here are calculated in the learned interatomic potential that was used for the structure search.

A powder pattern is how a laboratory would recognise the phase. The lines' places follow from the cell by Bragg's law, λ = 2d sin θ, and their strengths from the structure factor F = Σ f·exp(−2π² g·U·g)·exp(2πi g·r), summed over the atoms. Here g is the reciprocal vector of length 1/d, r an atom's place, U its tensor of mean square displacements, and f its scattering strength. For X-rays f starts at the atomic number and falls with sin θ/λ, and for neutrons it's a fixed length, which doesn't grow with the atomic number. Both come from standard tables for neutral, natural atoms. The wavelength is set to λ = 1.5406 Å (copper Kα₁) throughout.

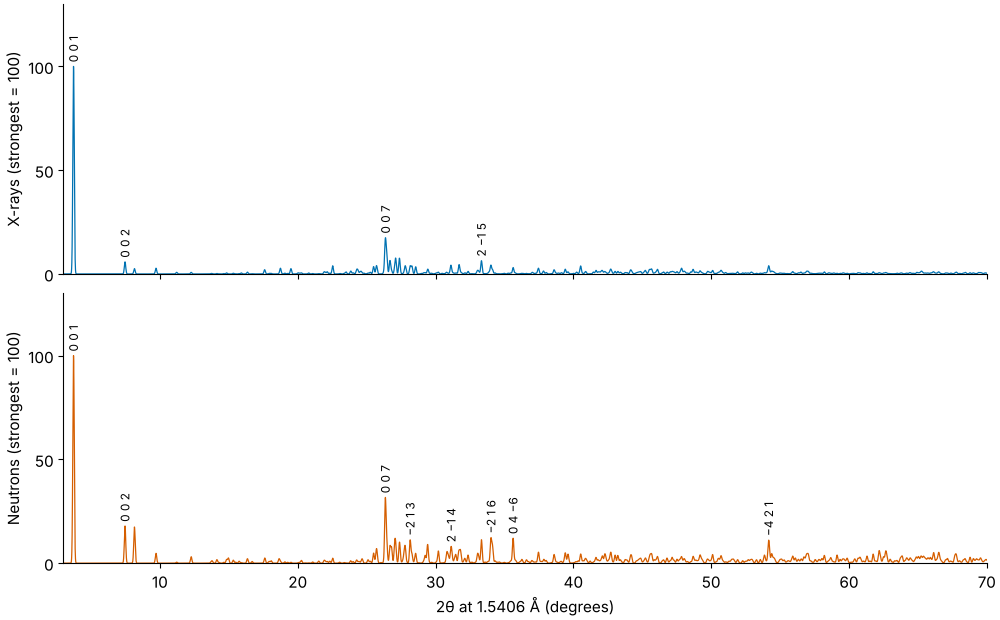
The calculated powder pattern of S25, for X-rays (top) and neutrons (bottom). Lines are given a full width of 0.12°, and some strong peaks are labelled, in the conventional cell of S25, by the reflection that adds the most at their top.

### Polymorph S25

DFT's static cell, in P1, has a = 6.771, b = 11.601 and c = 24.330 Å, with α = 101.8°, β = 93.0° and γ = 106.4°. No thermal expansion could be calculated for it, so that cell is used, and a warm sample's lines would shift.

Its harmonic phonons in the learned potential aren't all real as interpolated, so no thermal factors are applied, and the lines at high angles are too strong.

#### The strongest X-ray line, worked through

For 0 0 1, d = 23.6519 Å, so 2θ = 3.73° and sin θ/λ = 0.0211 per Å. Each element's sum is over its atoms in the calculated cell of 56, and holds their phases.

| Element | f (electrons) | Sum, real part | Imaginary part |
| --- | --- | --- | --- |
| N | 6.95 | 4.621 | 4.136 |
| V | 22.85 | −2.396 | −6.910 |
| Se | 33.86 | −6.328 | −18.242 |
| Xe | 53.80 | 1.349 | 7.727 |

Adding f times each sum gives |F| = 369.5 electrons. The line's strength is |F|² times the number of equivalent reflections, 2, times the Lorentz and polarisation factor (1 + cos²2θ)/(sin²θ·cos θ) = 1882.6. Neutrons have the same form without the factor 1 + cos²2θ.

#### Lines

From 2θ = 3.1° to 70°, 194 distinct reflections reach 1% of the strongest for X-rays or for neutrons. These are the 150 strongest. Reflections that overlap are listed apart.

| h k l | d (Å) | 2θ (°) | Equivalents | X-ray F (electrons) | X-ray strength (strongest = 100) | Neutron F (fm) | Neutron strength (strongest = 100) |
| --- | --- | --- | --- | --- | --- | --- | --- |
| 0 0 1 | 23.6519 | 3.73 | 2 | 369.5 | 100.0 | 66.0 | 100.0 |
| 0 0 2 | 11.8260 | 7.47 | 2 | 178.6 | 5.8 | 55.8 | 17.9 |
| 0 1 0 | 10.8353 | 8.15 | 2 | 80.4 | 1.0 | 53.2 | 13.7 |
| 0 1 −1 | 10.8342 | 8.15 | 2 | 101.5 | 1.6 | 27.9 | 3.7 |
| 0 1 1 | 9.0943 | 9.72 | 2 | 155.6 | 2.6 | 25.9 | 2.3 |
| 0 1 −2 | 9.0923 | 9.72 | 2 | 39.1 | 0.2 | 26.8 | 2.4 |
| 0 1 −3 | 7.2078 | 12.27 | 2 | 89.3 | 0.5 | 30.6 | 2.0 |
| 1 −1 1 | 6.2602 | 14.14 | 2 | 66.7 | 0.2 | 32.2 | 1.7 |
| 1 0 −2 | 5.9648 | 14.84 | 2 | 104.8 | 0.5 | 34.1 | 1.7 |
| 0 0 4 | 5.9130 | 14.97 | 2 | 22.8 | 0.0 | 41.2 | 2.5 |
| 0 0 5 | 4.7304 | 18.74 | 2 | 286.5 | 2.3 | 18.4 | 0.3 |
| 0 2 2 | 4.5471 | 19.51 | 2 | 272.2 | 1.9 | 10.0 | 0.1 |
| −1 2 2 | 4.3771 | 20.27 | 2 | 144.5 | 0.5 | 40.2 | 1.3 |
| 0 0 6 | 3.9420 | 22.54 | 2 | 451.8 | 3.9 | 60.8 | 2.4 |
| 1 −3 2 | 3.6637 | 24.27 | 2 | 327.1 | 1.8 | 51.2 | 1.5 |
| 1 −3 0 | 3.6516 | 24.36 | 2 | 288.7 | 1.4 | 17.8 | 0.2 |
| 1 −3 3 | 3.5441 | 25.11 | 2 | 167.7 | 0.4 | 54.2 | 1.6 |
| 1 2 1 | 3.4897 | 25.50 | 2 | 488.1 | 3.5 | 97.0 | 4.8 |
| 1 2 −4 | 3.4628 | 25.71 | 2 | 443.2 | 2.9 | 94.4 | 4.5 |
| 0 1 6 | 3.4589 | 25.74 | 2 | 252.5 | 0.9 | 50.6 | 1.3 |
| 0 3 1 | 3.4544 | 25.77 | 2 | 149.3 | 0.3 | 52.4 | 1.4 |
| 2 −1 0 | 3.3808 | 26.34 | 2 | 457.1 | 2.9 | 67.7 | 2.2 |
| 0 0 7 | 3.3788 | 26.36 | 2 | 927.9 | 11.9 | 238.1 | 27.2 |
| −2 1 1 | 3.3711 | 26.42 | 2 | 514.2 | 3.6 | 77.0 | 2.8 |
| 1 −3 4 | 3.3652 | 26.47 | 2 | 686.5 | 6.5 | 126.9 | 7.7 |
| −1 3 2 | 3.3372 | 26.69 | 2 | 639.2 | 5.5 | 129.3 | 7.8 |
| 2 −1 1 | 3.3229 | 26.81 | 2 | 339.6 | 1.5 | 124.8 | 7.2 |
| −2 1 2 | 3.2955 | 27.03 | 2 | 409.9 | 2.2 | 135.1 | 8.4 |
| 1 2 2 | 3.2865 | 27.11 | 2 | 722.9 | 6.8 | 127.2 | 7.4 |
| 1 2 −5 | 3.2551 | 27.38 | 2 | 728.7 | 6.8 | 127.9 | 7.3 |
| 0 3 2 | 3.2526 | 27.40 | 2 | 208.1 | 0.6 | 65.9 | 1.9 |
| 0 2 −7 | 3.2164 | 27.71 | 2 | 168.9 | 0.4 | 81.6 | 2.9 |
| 2 −1 2 | 3.2073 | 27.79 | 2 | 479.6 | 2.8 | 121.6 | 6.4 |
| 1 0 6 | 3.2012 | 27.85 | 2 | 321.4 | 1.3 | 44.7 | 0.9 |
| −2 1 3 | 3.1665 | 28.16 | 2 | 559.2 | 3.8 | 160.9 | 11.0 |
| 1 −3 5 | 3.1533 | 28.28 | 2 | 515.9 | 3.2 | 94.9 | 3.8 |
| −1 3 3 | 3.1227 | 28.56 | 2 | 522.6 | 3.2 | 100.5 | 4.2 |
| 2 −1 3 | 3.0509 | 29.25 | 2 | 234.5 | 0.6 | 96.3 | 3.7 |
| 0 1 7 | 3.0343 | 29.41 | 2 | 163.5 | 0.3 | 102.5 | 4.1 |
| 0 1 −8 | 3.0340 | 29.42 | 2 | 235.6 | 0.6 | 69.9 | 1.9 |
| 0 3 3 | 3.0314 | 29.44 | 2 | 228.6 | 0.6 | 64.6 | 1.6 |
| 1 2 −6 | 3.0298 | 29.46 | 2 | 297.6 | 1.0 | 60.3 | 1.4 |
| 0 0 8 | 2.9565 | 30.20 | 2 | 266.1 | 0.7 | 123.4 | 5.7 |
| −1 3 4 | 2.9002 | 30.81 | 2 | 142.1 | 0.2 | 63.7 | 1.4 |
| 2 1 −2 | 2.8966 | 30.84 | 2 | 152.2 | 0.2 | 99.7 | 3.5 |
| 0 2 −8 | 2.8879 | 30.94 | 2 | 125.2 | 0.2 | 80.7 | 2.3 |
| 2 −3 1 | 2.8762 | 31.07 | 2 | 202.0 | 0.4 | 60.1 | 1.3 |
| 2 −1 4 | 2.8721 | 31.11 | 2 | 583.6 | 3.3 | 95.5 | 3.2 |
| 2 −3 0 | 2.8702 | 31.14 | 2 | 141.3 | 0.2 | 79.0 | 2.2 |
| 2 1 0 | 2.8660 | 31.18 | 2 | 112.9 | 0.1 | 89.6 | 2.8 |
| 2 1 −3 | 2.8483 | 31.38 | 2 | 172.5 | 0.3 | 74.4 | 1.9 |
| 2 −3 2 | 2.8403 | 31.47 | 2 | 99.8 | 0.1 | 103.4 | 3.7 |
| −2 3 1 | 2.8232 | 31.67 | 2 | 130.1 | 0.2 | 78.3 | 2.1 |
| −2 1 5 | 2.8198 | 31.71 | 2 | 660.7 | 4.1 | 92.9 | 2.9 |
| −2 2 4 | 2.8112 | 31.81 | 2 | 186.8 | 0.3 | 95.6 | 3.1 |
| 0 3 4 | 2.8095 | 31.83 | 2 | 79.4 | 0.1 | 75.3 | 1.9 |
| 2 −3 3 | 2.7670 | 32.33 | 2 | 180.5 | 0.3 | 64.4 | 1.4 |
| 2 1 −4 | 2.7637 | 32.37 | 2 | 150.5 | 0.2 | 62.9 | 1.3 |
| 0 4 0 | 2.7088 | 33.04 | 2 | 372.9 | 1.2 | 98.4 | 3.0 |
| 2 0 4 | 2.7019 | 33.13 | 2 | 340.6 | 1.0 | 84.8 | 2.2 |
| 2 −1 5 | 2.6861 | 33.33 | 2 | 785.4 | 5.2 | 179.8 | 10.0 |
| −2 1 6 | 2.6339 | 34.01 | 2 | 649.1 | 3.4 | 178.8 | 9.5 |
| 0 0 9 | 2.6280 | 34.09 | 2 | 116.5 | 0.1 | 97.6 | 2.8 |
| 0 4 1 | 2.6242 | 34.14 | 2 | 401.0 | 1.3 | 136.6 | 5.5 |
| 0 4 2 | 2.5180 | 35.63 | 2 | 339.5 | 0.8 | 139.2 | 5.3 |
| 0 4 −6 | 2.5176 | 35.63 | 2 | 551.1 | 2.2 | 153.9 | 6.5 |
| −2 2 6 | 2.4747 | 36.27 | 2 | 149.6 | 0.2 | 72.4 | 1.4 |
| −2 1 7 | 2.4537 | 36.59 | 2 | 182.6 | 0.2 | 69.0 | 1.2 |
| 0 4 −7 | 2.3982 | 37.47 | 2 | 565.7 | 2.1 | 135.2 | 4.6 |
| −2 3 5 | 2.3735 | 37.88 | 2 | 187.5 | 0.2 | 72.7 | 1.3 |
| 2 −1 7 | 2.3308 | 38.60 | 2 | 561.8 | 1.9 | 127.4 | 3.8 |
| −2 1 8 | 2.2844 | 39.41 | 2 | 620.0 | 2.2 | 144.3 | 4.7 |
| 0 4 −8 | 2.2731 | 39.62 | 2 | 334.2 | 0.6 | 126.0 | 3.6 |
| 0 5 −2 | 2.2237 | 40.54 | 2 | 420.9 | 1.0 | 81.7 | 1.4 |
| 0 5 −3 | 2.2236 | 40.54 | 2 | 659.7 | 2.4 | 105.8 | 2.4 |
| 0 5 0 | 2.1671 | 41.64 | 2 | 547.5 | 1.5 | 107.7 | 2.4 |
| 2 3 −1 | 2.1443 | 42.11 | 2 | 354.7 | 0.6 | 107.2 | 2.3 |
| 2 3 −4 | 2.1367 | 42.26 | 2 | 242.6 | 0.3 | 88.4 | 1.6 |
| 2 −5 1 | 2.1352 | 42.29 | 2 | 219.5 | 0.2 | 92.3 | 1.7 |
| 2 1 −9 | 2.1184 | 42.65 | 2 | 312.0 | 0.5 | 78.3 | 1.2 |
| 2 −5 0 | 2.1156 | 42.70 | 2 | 532.4 | 1.4 | 102.0 | 2.0 |
| 0 5 1 | 2.1145 | 42.73 | 2 | 288.9 | 0.4 | 81.2 | 1.3 |
| 2 3 −5 | 2.1003 | 43.03 | 2 | 497.3 | 1.2 | 138.8 | 3.7 |
| 2 −5 4 | 2.0916 | 43.22 | 2 | 441.3 | 0.9 | 129.9 | 3.3 |
| 1 2 −11 | 2.0613 | 43.89 | 2 | 360.7 | 0.6 | 81.1 | 1.2 |
| 2 3 −6 | 2.0501 | 44.14 | 2 | 430.0 | 0.8 | 97.0 | 1.7 |
| 2 −5 5 | 2.0463 | 44.23 | 2 | 460.3 | 0.9 | 121.3 | 2.7 |
| 1 −3 11 | 2.0030 | 45.23 | 2 | 440.5 | 0.8 | 82.2 | 1.2 |
| 2 1 −10 | 1.9922 | 45.49 | 2 | 573.6 | 1.4 | 81.4 | 1.2 |
| −2 1 10 | 1.9865 | 45.63 | 2 | 424.5 | 0.8 | 93.7 | 1.5 |
| −3 4 1 | 1.9839 | 45.70 | 2 | 466.9 | 0.9 | 91.1 | 1.5 |
| 0 5 −8 | 1.9768 | 45.87 | 2 | 254.0 | 0.3 | 91.8 | 1.5 |
| 3 −4 3 | 1.9679 | 46.09 | 2 | 416.4 | 0.7 | 91.8 | 1.5 |
| 3 1 1 | 1.9664 | 46.12 | 2 | 577.2 | 1.4 | 91.4 | 1.4 |
| 3 1 −5 | 1.9493 | 46.55 | 2 | 455.6 | 0.8 | 86.7 | 1.3 |
| 2 3 3 | 1.9407 | 46.77 | 2 | 251.5 | 0.2 | 91.3 | 1.4 |
| 1 2 9 | 1.9390 | 46.81 | 2 | 392.4 | 0.6 | 84.4 | 1.2 |
| 0 3 9 | 1.9257 | 47.16 | 2 | 378.3 | 0.6 | 100.4 | 1.7 |
| −3 4 3 | 1.9123 | 47.51 | 2 | 461.7 | 0.8 | 96.5 | 1.5 |
| 2 −1 10 | 1.8929 | 48.03 | 2 | 451.7 | 0.8 | 92.1 | 1.4 |
| 2 4 −3 | 1.8688 | 48.68 | 2 | 712.1 | 1.8 | 123.0 | 2.4 |
| 2 −6 2 | 1.8511 | 49.18 | 2 | 560.7 | 1.1 | 121.7 | 2.3 |
| 0 0 13 | 1.8194 | 50.10 | 2 | 333.0 | 0.4 | 103.0 | 1.6 |
| 0 3 10 | 1.7990 | 50.71 | 2 | 527.6 | 0.9 | 100.5 | 1.5 |
| −2 2 11 | 1.7740 | 51.47 | 2 | 151.7 | 0.1 | 93.2 | 1.2 |
| 2 2 8 | 1.7356 | 52.69 | 2 | 337.5 | 0.3 | 105.3 | 1.5 |
| 2 2 −12 | 1.7096 | 53.56 | 2 | 361.2 | 0.4 | 110.2 | 1.6 |
| 0 4 9 | 1.7016 | 53.83 | 2 | 188.0 | 0.1 | 101.7 | 1.4 |
| 2 0 11 | 1.6997 | 53.90 | 2 | 242.8 | 0.2 | 117.1 | 1.8 |
| −4 2 1 | 1.6923 | 54.15 | 2 | 1036.6 | 3.0 | 244.9 | 7.9 |
| 4 −2 0 | 1.6904 | 54.22 | 2 | 713.9 | 1.4 | 193.7 | 4.9 |
| 0 3 11 | 1.6858 | 54.38 | 2 | 517.6 | 0.8 | 117.3 | 1.8 |
| 2 4 4 | 1.6433 | 55.91 | 2 | 538.4 | 0.8 | 97.9 | 1.2 |
| 2 3 7 | 1.6424 | 55.94 | 2 | 293.6 | 0.2 | 116.0 | 1.7 |
| −2 1 13 | 1.6376 | 56.12 | 2 | 211.2 | 0.1 | 112.4 | 1.6 |
| 2 −5 11 | 1.6324 | 56.31 | 2 | 311.8 | 0.3 | 98.0 | 1.2 |
| 2 3 −12 | 1.6213 | 56.73 | 2 | 321.4 | 0.3 | 131.7 | 2.1 |
| −2 6 5 | 1.6161 | 56.93 | 2 | 470.8 | 0.6 | 113.5 | 1.6 |
| −2 5 8 | 1.6123 | 57.08 | 2 | 313.1 | 0.2 | 100.5 | 1.2 |
| 2 0 12 | 1.6006 | 57.54 | 2 | 151.6 | 0.1 | 102.8 | 1.3 |
| −2 2 13 | 1.5722 | 58.67 | 2 | 165.8 | 0.1 | 125.3 | 1.8 |
| −2 6 6 | 1.5613 | 59.12 | 2 | 269.9 | 0.2 | 141.4 | 2.3 |
| 2 −5 12 | 1.5608 | 59.15 | 2 | 242.3 | 0.1 | 120.5 | 1.7 |
| 2 5 −8 | 1.5559 | 59.35 | 2 | 294.0 | 0.2 | 110.8 | 1.4 |
| 2 4 6 | 1.5312 | 60.41 | 2 | 174.2 | 0.1 | 104.7 | 1.2 |
| 4 −2 6 | 1.5255 | 60.66 | 2 | 486.0 | 0.5 | 134.8 | 2.0 |
| 2 −7 8 | 1.5205 | 60.88 | 2 | 222.3 | 0.1 | 104.7 | 1.2 |
| 2 0 13 | 1.5108 | 61.31 | 2 | 208.7 | 0.1 | 106.9 | 1.2 |
| −4 2 8 | 1.5010 | 61.75 | 2 | 582.5 | 0.7 | 185.9 | 3.7 |
| 2 −5 13 | 1.4918 | 62.18 | 2 | 319.8 | 0.2 | 161.6 | 2.8 |
| 4 0 −8 | 1.4912 | 62.20 | 2 | 121.0 | 0.0 | 107.7 | 1.2 |
| 4 1 2 | 1.4904 | 62.24 | 2 | 263.4 | 0.1 | 106.0 | 1.2 |
| 4 −2 7 | 1.4816 | 62.65 | 2 | 490.5 | 0.5 | 187.4 | 3.7 |
| 2 3 −14 | 1.4800 | 62.73 | 2 | 303.9 | 0.2 | 166.4 | 2.9 |
| −4 2 9 | 1.4561 | 63.88 | 2 | 225.8 | 0.1 | 147.7 | 2.2 |
| −2 6 8 | 1.4501 | 64.17 | 2 | 276.2 | 0.1 | 138.5 | 2.0 |
| 4 −2 8 | 1.4360 | 64.88 | 2 | 214.5 | 0.1 | 110.6 | 1.2 |
| 4 2 0 | 1.4330 | 65.03 | 2 | 316.2 | 0.2 | 120.9 | 1.5 |
| −4 6 1 | 1.4258 | 65.40 | 2 | 274.4 | 0.1 | 119.4 | 1.4 |
| 0 7 4 | 1.4200 | 65.71 | 2 | 331.6 | 0.2 | 113.1 | 1.3 |
| 4 2 1 | 1.4164 | 65.89 | 2 | 248.2 | 0.1 | 135.6 | 1.8 |
| −4 6 2 | 1.4116 | 66.14 | 2 | 291.5 | 0.2 | 156.5 | 2.4 |
| 4 2 −7 | 1.4050 | 66.50 | 2 | 390.2 | 0.3 | 144.8 | 2.0 |
| 4 −6 5 | 1.4039 | 66.55 | 2 | 394.7 | 0.3 | 128.0 | 1.6 |
| −4 6 3 | 1.3930 | 67.14 | 2 | 367.5 | 0.2 | 116.5 | 1.3 |
| 4 −6 6 | 1.3835 | 67.67 | 2 | 408.8 | 0.3 | 165.1 | 2.6 |
| 4 2 −8 | 1.3819 | 67.76 | 2 | 479.1 | 0.4 | 133.0 | 1.7 |
| 0 8 −6 | 1.3818 | 67.76 | 2 | 320.5 | 0.2 | 119.4 | 1.3 |
| 4 −6 7 | 1.3595 | 69.03 | 2 | 440.9 | 0.3 | 131.0 | 1.6 |
| 0 6 −15 | 1.3507 | 69.54 | 2 | 443.1 | 0.3 | 117.9 | 1.3 |

### Limits

Texture, absorption, anomalous scattering and diffuse scattering are left out. No thermal factors or expansion could be calculated for S25, since too many of its interpolated phonons in the learned potential are imaginary. The neutron pattern is the nuclei's alone, with no magnetic lines.
